# Simulated properties of Ta5Sb4As5Se8N18, polymorph S7

The nominal charges in Ta5Sb4As5Se8N18 are Ta +5, Sb +5, As +5, Se -2 and N -3. A structure search gave the polymorphs and their orderings their names. “The learned potential” is the interatomic potential of that search. These logs supplement a report on the compound, whose other calculations supply the inputs that aren't derived here.

S7, an ordered state, as relaxed in r²SCAN+rVV10 with no U, in fractional coordinates:
P1; a 3.564, b 11.581, c 22.047, α 85.2, β 88.5, γ 81.2
Ta 0.590 0.932 0.196
Ta 0.254 0.608 0.183
Ta 0.831 0.428 0.264
Ta 0.413 0.296 0.163
Ta 0.985 0.123 0.251
Sb 0.587 0.054 0.835
Sb 0.426 0.210 0.353
Sb 0.799 0.651 0.779
Sb 0.068 0.008 0.096
As 0.121 0.937 0.984
As 0.554 0.082 0.955
As 0.799 0.595 0.953
As 0.368 0.465 0.920
As 0.374 0.490 0.808
Se 0.306 0.446 0.356
Se 0.011 0.214 0.817
Se 0.330 0.487 0.088
Se 0.548 0.978 0.312
Se 0.689 0.760 0.116
Se 0.958 0.235 0.075
Se 0.152 0.790 0.247
Se 0.732 0.755 0.877
N 0.014 0.006 0.648
N 0.644 0.701 0.391
N 0.957 0.511 0.526
N 0.909 0.289 0.208
N 0.929 0.327 0.662
N 0.121 0.967 0.692
N 0.758 0.588 0.226
N 0.341 0.166 0.527
N 0.335 0.433 0.221
N 0.461 0.221 0.557
N 0.889 0.929 0.502
N 0.334 0.666 0.625
N 0.416 0.737 0.594
N 0.984 0.960 0.457
N 0.901 0.421 0.669
N 0.853 0.443 0.502
N 0.501 0.713 0.435
N 0.497 0.118 0.197
Ta has 5 to 7 Se/N at 1.94–2.82 Å; Sb has 1 or 2 Se at 2.55–2.87 Å; As has 0 or 1 Se at 2.38 Å; N–N contacts of 1.10 Å; As–As contacts of 2.46–2.49 Å.
By those neighbours, the Ta polyhedra share corners and edges with one another and form sheets; the Sb polyhedra share corners with one another and form isolated groups and chains; no two As share an anion. All the bonds between cations and anions together form isolated groups, chains and sheets.

A calculation below may use another cell or other axes, or relax the structure again.

## Charges and bonding of Ta5Sb4As5Se8N18 in polymorph S7

It is one ordered structure, in space group P1.

Bader's analysis divides space at the surfaces across which the electron density has no gradient, so that each nucleus has a basin. The basins were found in the density of all electrons, rebuilt from the projector-augmented waves, with the weights of Yu and Trinkle in critic2. The smooth valence density was then added up in them, since a grid can't resolve the cusps at the nuclei.

The cell has 40 atoms, and these vectors in Å, which fix the axes x, y and z and all fractional coordinates: a₁ = (3.5642, 0.0003, -0.0010); a₂ = (1.7705, 11.4449, -0.0007); a₃ = (0.5825, 1.7660, 21.9688). The density is that of r²SCAN+rVV10 in VASP at 600 eV, on a 9×3×2 mesh of k-points, and is tabulated on a grid of 54×180×320 points.

```
       N       E                     dE             d eps       ncg     rms          rms(c)
DAV:   1    -0.715957792699E+03   -0.71596E+03   -0.13598E+01 20424   0.202E+01    0.789E+01
DAV:   2    -0.715488435525E+03    0.46936E+00   -0.21236E+00 21536   0.112E+01    0.537E+01
DAV:   3    -0.715654377208E+03   -0.16594E+00   -0.11610E+00 21304   0.893E+00    0.682E+00
DAV:   4    -0.715499610072E+03    0.15477E+00   -0.43844E-01 21288   0.437E+00    0.117E+00
DAV:   5    -0.715494302665E+03    0.53074E-02   -0.10747E-01 22416   0.180E+00    0.830E-01
DAV:   6    -0.715495913639E+03   -0.16110E-02   -0.50930E-02 22672   0.931E-01    0.451E-01
DAV:   7    -0.715494795334E+03    0.11183E-02   -0.13389E-02 21272   0.674E-01    0.285E-01
DAV:   8    -0.715495124040E+03   -0.32871E-03   -0.43226E-03 21920   0.276E-01    0.101E-01
DAV:   9    -0.715495234314E+03   -0.11027E-03   -0.13564E-03 20392   0.158E-01    0.462E-02
DAV:  10    -0.715495262836E+03   -0.28521E-04   -0.48194E-04 15200   0.983E-02    0.164E-02
DAV:  11    -0.715495274624E+03   -0.11789E-04   -0.15234E-04 12592   0.686E-02    0.789E-03
DAV:  12    -0.715495279701E+03   -0.50767E-05   -0.53274E-05 10432   0.509E-02
   1 F= -.71549528E+03 E0= -.71548777E+03  d E =-.150136E-01
```

This is critic2's table, with the atoms in order of atomic number. Volumes are in bohr³, each of 0.14818 Å³. The last column has the valence electrons in each basin, and the columns cp, ncp and mult, which label the sites, aren't used. Nor are Pop and Lap, the sums of the whole density and its Laplacian, which the cusps spoil.

```
* Integrated atomic properties
# Integrable properties 1 to 4
# Id   cp   ncp   Name  Z   mult     Volume            Pop             Lap          electrons
  1    1    1      N    7   --   1.51153686E+02  7.00414481E+00  4.48810790E-03  4.98138958E+00
  2    2    2      N    7   --   1.21400465E+02  7.09731314E+00  1.04913132E-01  5.04369741E+00
  3    3    3      N    7   --   1.35167450E+02  7.01604009E+00 -1.15280899E-03  5.01200734E+00
  4    4    4      N    7   --   7.28863342E+01  8.60548574E+00 -1.22079710E-01  6.56664649E+00
  5    5    5      N    7   --   1.43215374E+02  7.03353323E+00 -5.00987687E-02  4.99325894E+00
  6    6    6      N    7   --   1.48499109E+02  7.01375058E+00 -2.97962609E-02  5.03766544E+00
  7    7    7      N    7   --   9.00948963E+01  8.41870054E+00  4.59405990E-01  6.41453173E+00
  8    8    8      N    7   --   1.32256791E+02  6.97273635E+00 -9.98851666E-02  4.99679047E+00
  9    9    9      N    7   --   6.95758815E+01  8.53390983E+00 -4.07833910E-01  6.50753058E+00
  10   10   10     N    7   --   1.31813234E+02  7.04194107E+00 -5.12697000E-02  5.01350080E+00
  11   11   11     N    7   --   1.36766388E+02  7.00272627E+00 -2.57494559E-02  4.99040580E+00
  12   12   12     N    7   --   1.33614419E+02  7.20289641E+00  3.77627078E-02  5.05972505E+00
  13   13   13     N    7   --   1.43577025E+02  6.94933689E+00 -1.62602804E-02  4.95266643E+00
  14   14   14     N    7   --   1.25152081E+02  7.05451132E+00 -4.34254311E-02  5.02491266E+00
  15   15   15     N    7   --   1.30237987E+02  7.02269682E+00 -1.37772186E-01  5.02927983E+00
  16   16   16     N    7   --   1.29776927E+02  6.99547953E+00  3.29692820E-02  4.99919183E+00
  17   17   17     N    7   --   1.34566863E+02  6.99577728E+00  3.72322521E-02  4.98105064E+00
  18   18   18     N    7   --   7.84315265E+01  8.62810594E+00 -1.17066351E+00  6.57544220E+00
  19   19   19     As   33  --   1.81661768E+02  3.17106505E+01  1.35868271E-01  1.50285366E+01
  20   20   20     As   33  --   1.83115615E+02  3.19578905E+01  1.38158121E-01  1.50856876E+01
  21   21   21     As   33  --   1.71138743E+02  3.93354516E+01 -5.03352873E-02  1.47625149E+01
  22   22   22     As   33  --   1.95589309E+02  3.17650158E+01 -9.64804369E-02  1.49655213E+01
  23   23   23     As   33  --   1.87728649E+02  3.24303987E+01  4.57296940E-01  1.52502912E+01
  24   24   24     Se   34  --   2.31502973E+02  3.39001202E+01  3.85181589E-01  6.80323509E+00
  25   25   25     Se   34  --   2.43771698E+02  3.30453682E+01 -3.51663606E-02  6.57078648E+00
  26   26   26     Se   34  --   2.04614537E+02  3.41094528E+01  1.37105336E-01  6.75696745E+00
  27   27   27     Se   34  --   1.89790312E+02  3.36291509E+01  6.87343739E-01  6.76100730E+00
  28   28   28     Se   34  --   1.97982750E+02  3.45849661E+01 -2.11033893E-01  6.84758531E+00
  29   29   29     Se   34  --   2.00598360E+02  3.56202366E+01  2.37120593E-01  6.69430749E+00
  30   30   30     Se   34  --   1.78121234E+02  3.59082449E+01 -5.91707049E-01  6.72745117E+00
  31   31   31     Se   34  --   2.05905972E+02  3.31023205E+01 -1.17197434E-01  6.47113367E+00
  32   32   32     Sb   51  --   2.12607167E+02  4.84878909E+01 -5.35660645E-02  1.42730254E+01
  33   33   33     Sb   51  --   2.39683251E+02  5.36864765E+01 -8.35797367E-02  1.49794122E+01
  34   34   34     Sb   51  --   2.34318671E+02  4.94929363E+01 -4.28469823E-02  1.44258063E+01
  35   35   35     Sb   51  --   1.63169404E+02  4.87069418E+01 -5.04151492E-02  1.47524187E+01
  36   36   36     Ta   73  --   9.39386474E+01  6.80836662E+01  6.15634528E-01  1.14301845E+01
  37   37   37     Ta   73  --   7.95797952E+01  6.59431194E+01 -8.26497911E-02  1.07429923E+01
  38   38   38     Ta   73  --   7.73623106E+01  6.87227799E+01  1.09964011E-01  1.06385697E+01
  39   39   39     Ta   73  --   7.45749160E+01  6.75055334E+01  5.28188788E-02  1.06422122E+01
  40   40   40     Ta   73  --   9.24554999E+01  6.87211079E+01 -6.22981006E-02  1.12106612E+01
------------------------------------------------------------------------------------------------
  Sum                            6.04739802E+03  1.11303881E+03  8.39148195E-13  3.38000001E+02
```

critic2 took 9.6 s, reading the grids included, with 16 threads (Intel(R) Xeon(R) Processor).

The basins hold 338.000 of the cell's 338 valence electrons, and fill 896.13 of its 896.13 Å³. An atom's charge is the valence count that the calculation gives it, less the electrons N in its basin. Its radius is that of a sphere of the basin's volume.

| Site | Atoms | Fractional position | Valence | N | Charge (e) | Volume (Å³) | Radius (Å) |
| --- | --- | --- | --- | --- | --- | --- | --- |
| Ta1 | 1 | 0.590 0.932 0.196 | 13 | 11.430 | +1.570 | 13.92 | 1.49 |
| Ta2 | 1 | 0.254 0.608 0.183 | 13 | 10.743 | +2.257 | 11.79 | 1.41 |
| Ta3 | 1 | 0.831 0.428 0.264 | 13 | 10.639 | +2.361 | 11.46 | 1.40 |
| Ta4 | 1 | 0.413 0.296 0.163 | 13 | 10.642 | +2.358 | 11.05 | 1.38 |
| Ta5 | 1 | 0.985 0.123 0.251 | 13 | 11.211 | +1.789 | 13.70 | 1.48 |
| Sb1 | 1 | 0.587 0.054 0.835 | 15 | 14.273 | +0.727 | 31.51 | 1.96 |
| Sb2 | 1 | 0.426 0.210 0.353 | 15 | 14.979 | +0.021 | 35.52 | 2.04 |
| Sb3 | 1 | 0.799 0.651 0.779 | 15 | 14.426 | +0.574 | 34.72 | 2.02 |
| Sb4 | 1 | 0.068 0.008 0.096 | 15 | 14.752 | +0.248 | 24.18 | 1.79 |
| As1 | 1 | 0.121 0.937 0.984 | 15 | 15.028 | -0.028 | 26.92 | 1.86 |
| As2 | 1 | 0.554 0.082 0.955 | 15 | 15.086 | -0.086 | 27.13 | 1.86 |
| As3 | 1 | 0.799 0.595 0.953 | 15 | 14.762 | +0.238 | 25.36 | 1.82 |
| As4 | 1 | 0.368 0.465 0.920 | 15 | 14.966 | +0.034 | 28.98 | 1.91 |
| As5 | 1 | 0.374 0.490 0.808 | 15 | 15.250 | -0.250 | 27.82 | 1.88 |
| Se1 | 1 | 0.306 0.446 0.356 | 6 | 6.803 | -0.803 | 34.31 | 2.02 |
| Se2 | 1 | 0.011 0.214 0.817 | 6 | 6.571 | -0.571 | 36.12 | 2.05 |
| Se3 | 1 | 0.330 0.487 0.088 | 6 | 6.757 | -0.757 | 30.32 | 1.93 |
| Se4 | 1 | 0.548 0.978 0.312 | 6 | 6.761 | -0.761 | 28.12 | 1.89 |
| Se5 | 1 | 0.689 0.760 0.116 | 6 | 6.848 | -0.848 | 29.34 | 1.91 |
| Se6 | 1 | 0.958 0.235 0.075 | 6 | 6.694 | -0.694 | 29.73 | 1.92 |
| Se7 | 1 | 0.152 0.790 0.247 | 6 | 6.728 | -0.728 | 26.39 | 1.85 |
| Se8 | 1 | 0.732 0.755 0.877 | 6 | 6.471 | -0.471 | 30.51 | 1.94 |
| N1 | 1 | 0.014 0.006 0.648 | 5 | 4.981 | +0.019 | 22.40 | 1.75 |
| N2 | 1 | 0.644 0.701 0.391 | 5 | 5.044 | -0.044 | 17.99 | 1.63 |
| N3 | 1 | 0.957 0.511 0.526 | 5 | 5.012 | -0.012 | 20.03 | 1.68 |
| N4 | 1 | 0.909 0.289 0.208 | 5 | 6.567 | -1.567 | 10.80 | 1.37 |
| N5 | 1 | 0.929 0.327 0.662 | 5 | 4.993 | +0.007 | 21.22 | 1.72 |
| N6 | 1 | 0.121 0.967 0.692 | 5 | 5.038 | -0.038 | 22.01 | 1.74 |
| N7 | 1 | 0.757 0.588 0.226 | 5 | 6.415 | -1.415 | 13.35 | 1.47 |
| N8 | 1 | 0.341 0.166 0.527 | 5 | 4.997 | +0.003 | 19.60 | 1.67 |
| N9 | 1 | 0.335 0.433 0.221 | 5 | 6.508 | -1.508 | 10.31 | 1.35 |
| N10 | 1 | 0.461 0.221 0.557 | 5 | 5.013 | -0.013 | 19.53 | 1.67 |
| N11 | 1 | 0.889 0.929 0.502 | 5 | 4.990 | +0.010 | 20.27 | 1.69 |
| N12 | 1 | 0.334 0.666 0.625 | 5 | 5.060 | -0.060 | 19.80 | 1.68 |
| N13 | 1 | 0.416 0.737 0.594 | 5 | 4.953 | +0.047 | 21.28 | 1.72 |
| N14 | 1 | 0.984 0.960 0.457 | 5 | 5.025 | -0.025 | 18.55 | 1.64 |
| N15 | 1 | 0.901 0.421 0.669 | 5 | 5.029 | -0.029 | 19.30 | 1.66 |
| N16 | 1 | 0.853 0.443 0.502 | 5 | 4.999 | +0.001 | 19.23 | 1.66 |
| N17 | 1 | 0.501 0.713 0.435 | 5 | 4.981 | +0.019 | 19.94 | 1.68 |
| N18 | 1 | 0.497 0.118 0.197 | 5 | 6.575 | -1.575 | 11.62 | 1.41 |

For an error bar the charges were found again in r²SCAN with lighter settings: 500 eV, a 7×2×1 mesh, a grid of 48×144×270 points and no rVV10.

```
* Integrated atomic properties
# Integrable properties 1 to 4
# Id   cp   ncp   Name  Z   mult     Volume            Pop             Lap          electrons
  1    1    1      N    7   --   1.52164434E+02  7.05199381E+00  9.88163352E-02  5.04012144E+00
  2    2    2      N    7   --   1.20804961E+02  6.99960766E+00 -8.47415324E-02  5.00638907E+00
  3    3    3      N    7   --   1.35687933E+02  7.06265441E+00  5.50751767E-02  5.04342862E+00
  4    4    4      N    7   --   7.28001663E+01  8.54223233E+00  2.13183883E-01  6.56230191E+00
  5    5    5      N    7   --   1.43232441E+02  6.97932757E+00  5.54677233E-02  4.98466393E+00
  6    6    6      N    7   --   1.47681111E+02  7.04110628E+00 -8.35900237E-02  4.97818735E+00
  7    7    7      N    7   --   8.99131737E+01  8.40700567E+00  1.26800085E-01  6.41115710E+00
  8    8    8      N    7   --   1.32881751E+02  7.05094883E+00 -1.49287818E-01  5.05042759E+00
  9    9    9      N    7   --   6.95017388E+01  8.48933229E+00 -5.78128485E-01  6.50737874E+00
  10   10   10     N    7   --   1.31053461E+02  6.96230603E+00 -2.48129928E-02  4.95930457E+00
  11   11   11     N    7   --   1.36257899E+02  6.92155514E+00 -9.60619342E-02  4.95808441E+00
  12   12   12     N    7   --   1.33540877E+02  7.11055332E+00  5.70147949E-02  5.03488675E+00
  13   13   13     N    7   --   1.43642461E+02  6.98886742E+00 -1.27028788E-02  4.97705128E+00
  14   14   14     N    7   --   1.25618995E+02  7.03667163E+00 -2.74476773E-02  5.05719303E+00
  15   15   15     N    7   --   1.30215680E+02  6.99633192E+00 -2.64947980E-02  5.03727817E+00
  16   16   16     N    7   --   1.29509772E+02  6.94923213E+00  8.38466969E-02  4.96779630E+00
  17   17   17     N    7   --   1.35065995E+02  6.98366940E+00  1.88927900E-02  5.01754023E+00
  18   18   18     N    7   --   7.80548332E+01  8.72197895E+00  8.10527092E-01  6.56626088E+00
  19   19   19     As   33  --   1.81706312E+02  3.39476458E+01  4.50540564E-01  1.50273671E+01
  20   20   20     As   33  --   1.83371737E+02  3.18351140E+01  1.61677505E-01  1.50860780E+01
  21   21   21     As   33  --   1.71447262E+02  3.12548641E+01 -3.44818899E-01  1.47627044E+01
  22   22   22     As   33  --   1.95438102E+02  3.14736840E+01 -3.87262690E-01  1.49647887E+01
  23   23   23     As   33  --   1.87730728E+02  3.20199499E+01  5.58309905E-01  1.52489488E+01
  24   24   24     Se   34  --   2.31137347E+02  3.52237021E+01  1.12809591E+00  6.79752920E+00
  25   25   25     Se   34  --   2.43407692E+02  3.29546791E+01 -4.34391200E-01  6.57173787E+00
  26   26   26     Se   34  --   2.04445825E+02  3.66051459E+01  1.00345617E+00  6.75355561E+00
  27   27   27     Se   34  --   1.89629148E+02  3.48625916E+01 -2.29303988E-01  6.76305373E+00
  28   28   28     Se   34  --   1.97639482E+02  3.32312413E+01 -5.47135517E-01  6.84644481E+00
  29   29   29     Se   34  --   2.00413134E+02  3.58706023E+01  1.24683140E+00  6.69240540E+00
  30   30   30     Se   34  --   1.77960130E+02  3.34772769E+01 -6.00666272E-01  6.72499871E+00
  31   31   31     Se   34  --   2.05300708E+02  3.40113182E+01 -3.00670692E-01  6.46858098E+00
  32   32   32     Sb   51  --   2.12860709E+02  4.81626192E+01  2.20092831E-01  1.42764004E+01
  33   33   33     Sb   51  --   2.39563614E+02  4.87123727E+01 -1.10696677E+00  1.49643891E+01
  34   34   34     Sb   51  --   2.34667357E+02  4.83233607E+01 -4.81589848E-02  1.44300831E+01
  35   35   35     Sb   51  --   1.63527875E+02  5.04099383E+01 -7.83851324E-01  1.47569404E+01
  36   36   36     Ta   73  --   9.40260838E+01  6.92807555E+01  2.89818035E-01  1.14374499E+01
  37   37   37     Ta   73  --   7.97064000E+01  6.41615757E+01  2.58725903E-01  1.07463130E+01
  38   38   38     Ta   73  --   7.78681792E+01  6.61702790E+01 -6.14727231E-02  1.06482787E+01
  39   39   39     Ta   73  --   7.47836198E+01  7.14990871E+01 -8.92276420E-01  1.06477076E+01
  40   40   40     Ta   73  --   9.31388911E+01  6.96811278E+01 -1.69291806E-02  1.12247900E+01
------------------------------------------------------------------------------------------------
  Sum                            6.04739802E+03  1.10546431E+03  1.06432328E-11  3.37999997E+02
```

critic2 took 5.4 s, reading the grids included, with 16 threads (AMD EPYC).

The error bar is the size of the change in each element's mean. It covers the settings, but neither the functional nor the choice of how to divide space.

| Element | First run (e) | Lighter settings (e) | ± |
| --- | --- | --- | --- |
| Ta | +2.067 | +2.059 | 0.008 |
| Sb | +0.392 | +0.393 | 0.001 |
| As | -0.018 | -0.018 | 0.001 |
| Se | -0.704 | -0.702 | 0.002 |
| N | -0.343 | -0.342 | 0.001 |

Hirshfeld's rule divides space otherwise. It shares the density at each point among the atoms in proportion to their free, neutral densities, and usually gives smaller charges. Here it was applied to the smooth valence density of the first run.

```
* Integrated atomic properties
# Integrable properties 1 to 4
# Id   cp   ncp   Name  Z   mult     Volume            Pop             Lap          electrons
  1    1    1      N    7   --   1.50189159E+02  7.01085951E+00 -1.14507035E-02  4.98811126E+00
  2    2    2      N    7   --   1.19070341E+02  7.04912173E+00 -9.46202845E-02  4.99521884E+00
  3    3    3      N    7   --   1.33170462E+02  7.00776179E+00 -2.13756049E-02  5.00371555E+00
  4    4    4      N    7   --   4.54304739E+01  7.38758322E+00 -1.79536057E+00  5.32818791E+00
  5    5    5      N    7   --   1.41934114E+02  7.04096220E+00 -2.15177852E-02  5.00066618E+00
  6    6    6      N    7   --   1.42747461E+02  6.98343958E+00 -1.10314282E-01  5.00734140E+00
  7    7    7      N    7   --   5.60037235E+01  7.34542803E+00 -1.59814507E+00  5.32069817E+00
  8    8    8      N    7   --   1.30859367E+02  6.97568370E+00 -3.14699431E-02  4.99975090E+00
  9    9    9      N    7   --   4.49133233E+01  7.36965397E+00 -1.76036014E+00  5.32255422E+00
  10   10   10     N    7   --   1.31814361E+02  7.03151100E+00 -1.27179702E-02  5.00305013E+00
  11   11   11     N    7   --   1.36783821E+02  7.01416657E+00  8.45033927E-03  5.00185920E+00
  12   12   12     N    7   --   1.31516584E+02  7.14880657E+00 -9.12614228E-02  5.00557237E+00
  13   13   13     N    7   --   1.43698467E+02  6.99175397E+00  2.31795338E-02  4.99516752E+00
  14   14   14     N    7   --   1.23245568E+02  7.03147053E+00 -8.26818383E-02  5.00178485E+00
  15   15   15     N    7   --   1.27031135E+02  6.99668661E+00 -9.62625918E-02  5.00332156E+00
  16   16   16     N    7   --   1.28729582E+02  6.99581551E+00 -3.38785606E-02  4.99946681E+00
  17   17   17     N    7   --   1.31977971E+02  7.02403797E+00 -3.58955823E-02  5.00935940E+00
  18   18   18     N    7   --   4.93199786E+01  7.38712487E+00 -1.90171354E+00  5.31957590E+00
  19   19   19     As   33  --   1.81633521E+02  3.16767720E+01 -7.33149355E-03  1.49810414E+01
  20   20   20     As   33  --   1.83626499E+02  3.18960567E+01 -3.45607854E-02  1.50102716E+01
  21   21   21     As   33  --   1.83219480E+02  3.95026682E+01  2.05880965E-01  1.49045108E+01
  22   22   22     As   33  --   1.97325408E+02  3.17887535E+01  7.27230336E-02  1.49873639E+01
  23   23   23     As   33  --   1.82090761E+02  3.22422370E+01 -8.90644675E-02  1.50351835E+01
  24   24   24     Se   34  --   1.98055690E+02  3.32296927E+01 -6.61922218E-01  6.15252047E+00
  25   25   25     Se   34  --   2.11360793E+02  3.25998238E+01 -5.30585369E-01  6.14387617E+00
  26   26   26     Se   34  --   1.73788737E+02  3.34924684E+01 -6.85877031E-01  6.15856090E+00
  27   27   27     Se   34  --   1.68084369E+02  3.29419778E+01 -6.55541972E-01  6.09843902E+00
  28   28   28     Se   34  --   1.65476141E+02  3.38878643E+01 -8.45785054E-01  6.17050323E+00
  29   29   29     Se   34  --   1.73219382E+02  3.50131080E+01 -7.08521432E-01  6.10859191E+00
  30   30   30     Se   34  --   1.55213305E+02  3.52567011E+01 -6.16265845E-01  6.10097667E+00
  31   31   31     Se   34  --   1.84030866E+02  3.27279309E+01 -5.10735697E-01  6.13175333E+00
  32   32   32     Sb   51  --   2.51339424E+02  4.90363367E+01  7.10156046E-01  1.48153548E+01
  33   33   33     Sb   51  --   2.42446460E+02  5.36400410E+01  2.71534040E-01  1.49218587E+01
  34   34   34     Sb   51  --   2.63956372E+02  4.99328318E+01  5.99863479E-01  1.48830470E+01
  35   35   35     Sb   51  --   1.70893033E+02  4.87930887E+01  4.20067281E-01  1.48390456E+01
  36   36   36     Ta   73  --   1.38783355E+02  6.95125831E+01  1.44841678E+00  1.28356089E+01
  37   37   37     Ta   73  --   1.44733928E+02  6.77855972E+01  2.41013517E+00  1.25744094E+01
  38   38   38     Ta   73  --   1.41913568E+02  7.06267853E+01  2.46356084E+00  1.25532123E+01
  39   39   39     Ta   73  --   1.32122140E+02  6.94270196E+01  2.57179836E+00  1.25627791E+01
  40   40   40     Ta   73  --   1.35648895E+02  7.02366004E+01  1.83945138E+00  1.27256904E+01
------------------------------------------------------------------------------------------------
  Sum                            6.04739802E+03  1.11303881E+03 -2.15522933E-10  3.38000001E+02
```

critic2 took 15.9 s, reading the grids included, with 16 threads (Intel(R) Xeon(R) Processor).

| Element | Valence | Mean N | Hirshfeld charge (e) | Bader charge (e) |
| --- | --- | --- | --- | --- |
| Ta | 13 | 12.650 | +0.350 | +2.067 |
| Sb | 15 | 14.865 | +0.135 | +0.392 |
| As | 15 | 14.984 | +0.016 | -0.018 |
| Se | 6 | 6.133 | -0.133 | -0.704 |
| N | 5 | 5.073 | -0.073 | -0.343 |

The nominal charges are oxidation states that were assumed with the composition, and not calculated, so they need not be this structure's. Against them the mean Bader charges are Ta +2.07 for +5 (41%), Sb +0.39 for +5 (8%), As -0.02 for +5 (the opposite sign), Se -0.70 for -2 (35%) and N -0.34 for -3 (11%).

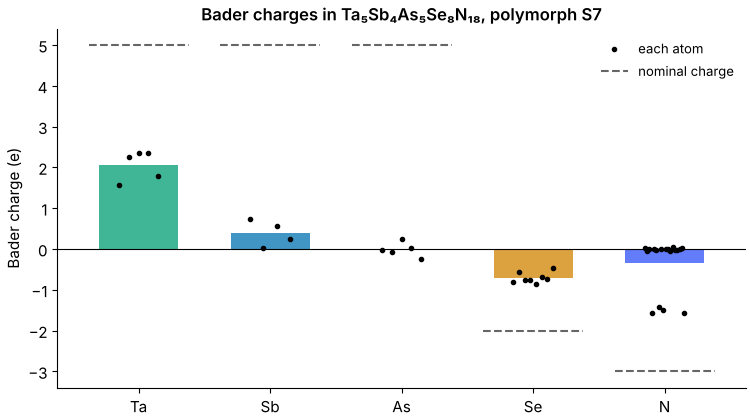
The Bader charge of each atom (dots) and each element's mean (bars), with the assumed nominal charges (dashed).

Neighbours are pairs with no third atom in the sphere that they span, and within 1.2 times either atom's nearest distance, with each distance scaled by the two covalent radii. A contact with under a fifth of the density of the densest one between the same elements is left out, as is one whose line dips twice. Along each pair's straight line the density of all electrons was interpolated, and its least value found. That lies close to the bond critical point of an unbent bond. It is low where closed shells touch, and higher where electrons are shared. Its place divides the distance into two radii.

| Pair | Distance (Å) | In the cell | Least density (e/Å³) | First radius (Å) | Second radius (Å) |
| --- | --- | --- | --- | --- | --- |
| N10–N8 | 1.097 | 1 | 4.815 | 0.55 | 0.55 |
| N1–N6 | 1.098 | 1 | 4.811 | 0.55 | 0.55 |
| N11–N14 | 1.098 | 1 | 4.811 | 0.55 | 0.55 |
| N12–N13 | 1.098 | 1 | 4.814 | 0.55 | 0.55 |
| N15–N5 | 1.098 | 1 | 4.807 | 0.55 | 0.55 |
| N16–N3 | 1.098 | 1 | 4.813 | 0.55 | 0.55 |
| N17–N2 | 1.098 | 1 | 4.806 | 0.55 | 0.55 |
| Ta3–N7 | 1.945 | 1 | 1.121 | 1.03 | 0.91 |
| Ta3–N9 | 2.021 | 2 | 0.937 | 1.07 | 0.95 |
| Ta2–N7 | 2.023 | 1 | 0.914 | 1.07 | 0.95 |
| Ta2–N7 | 2.024 | 1 | 0.913 | 1.07 | 0.95 |
| Ta4–N4 | 2.042 | 1 | 0.883 | 1.08 | 0.96 |
| Ta4–N4 | 2.043 | 1 | 0.883 | 1.08 | 0.96 |
| Ta5–N4 | 2.053 | 1 | 0.842 | 1.09 | 0.96 |
| Ta3–N4 | 2.083 | 1 | 0.819 | 1.08 | 1.00 |
| Ta4–N9 | 2.094 | 1 | 0.794 | 1.11 | 0.98 |
| Ta2–N9 | 2.107 | 1 | 0.760 | 1.12 | 0.99 |
| Ta4–N18 | 2.118 | 1 | 0.737 | 1.10 | 1.02 |
| Ta1–N18 | 2.127 | 1 | 0.706 | 1.11 | 1.02 |
| Ta5–N18 | 2.153 | 1 | 0.690 | 1.12 | 1.03 |
| Ta5–N18 | 2.154 | 1 | 0.689 | 1.12 | 1.03 |
| As3–Se8 | 2.377 | 1 | 0.624 | 1.14 | 1.24 |
| As4–As5 | 2.462 | 1 | 0.542 | 1.23 | 1.23 |
| As3–As4 | 2.465 | 2 | 0.556 | 1.23 | 1.23 |
| As1–As2 | 2.486 | 2 | 0.534 | 1.24 | 1.24 |
| Sb3–As5 | 2.605 | 1 | 0.499 | 1.30 | 1.30 |
| Sb3–As5 | 2.606 | 1 | 0.498 | 1.30 | 1.30 |
| Sb4–As1 | 2.652 | 1 | 0.469 | 1.35 | 1.30 |
| Sb1–As2 | 2.681 | 1 | 0.458 | 1.34 | 1.34 |
| Sb3–Se8 | 2.553 | 1 | 0.524 | 1.23 | 1.33 |
| Sb1–Se2 | 2.566 | 1 | 0.518 | 1.23 | 1.33 |
| Sb1–Se2 | 2.567 | 1 | 0.517 | 1.23 | 1.33 |
| Sb4–Se6 | 2.595 | 1 | 0.502 | 1.25 | 1.35 |
| Sb2–Se1 | 2.708 | 1 | 0.386 | 1.30 | 1.41 |
| Sb2–Se4 | 2.874 | 1 | 0.275 | 1.38 | 1.49 |
| Ta2–Se7 | 2.599 | 1 | 0.512 | 1.25 | 1.35 |
| Ta2–Se3 | 2.611 | 1 | 0.491 | 1.25 | 1.36 |
| Ta1–Se7 | 2.614 | 1 | 0.479 | 1.25 | 1.36 |
| Ta1–Se7 | 2.616 | 1 | 0.478 | 1.26 | 1.36 |
| Ta4–Se3 | 2.628 | 1 | 0.475 | 1.26 | 1.37 |
| Ta1–Se4 | 2.652 | 1 | 0.418 | 1.25 | 1.41 |
| Ta5–Se4 | 2.713 | 1 | 0.395 | 1.28 | 1.44 |
| Ta5–Se4 | 2.715 | 1 | 0.394 | 1.28 | 1.44 |
| Ta3–Se1 | 2.716 | 1 | 0.398 | 1.28 | 1.44 |
| Ta3–Se1 | 2.720 | 1 | 0.395 | 1.28 | 1.44 |
| Ta1–Se5 | 2.736 | 1 | 0.391 | 1.29 | 1.45 |
| Ta4–Se6 | 2.766 | 1 | 0.361 | 1.30 | 1.47 |
| Ta4–Se6 | 2.768 | 1 | 0.360 | 1.30 | 1.47 |
| Ta2–Se5 | 2.818 | 1 | 0.322 | 1.32 | 1.49 |
| Ta2–Se5 | 2.820 | 1 | 0.320 | 1.33 | 1.49 |
| Ta1–Sb4 | 2.907 | 1 | 0.308 | 1.37 | 1.54 |
| Ta1–Sb4 | 2.908 | 1 | 0.307 | 1.37 | 1.54 |
| Ta5–Sb2 | 3.091 | 1 | 0.243 | 1.45 | 1.64 |
| Ta5–Sb2 | 3.092 | 1 | 0.243 | 1.45 | 1.64 |
| Ta3–Sb2 | 3.531 | 1 | 0.118 | 1.62 | 1.91 |
| Ta3–Sb2 | 3.533 | 1 | 0.118 | 1.63 | 1.91 |
| Ta1–Ta1 | 3.564 | 1 | 0.169 | 1.78 | 1.78 |

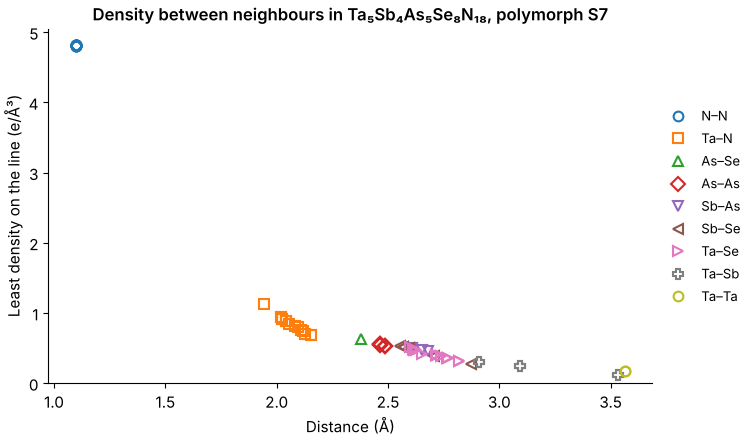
The least electron density on the straight line between each pair of neighbours, against their distance.

This is the density in e/Å³ along the densest contact of each pair of elements, against the share of the way from the first atom to the second.

| Share | N–N, 1.10 Å | Ta–N, 1.94 Å | As–Se, 2.38 Å | As–As, 2.47 Å | Sb–As, 2.60 Å | Sb–Se, 2.55 Å | Ta–Se, 2.60 Å | Ta–Sb, 2.91 Å | Ta–Ta, 3.56 Å |
| --- | --- | --- | --- | --- | --- | --- | --- | --- | --- |
| 0.15 | 23.8 | 103 | 28.1 | 24.4 | 24.9 | 25.8 | 29.8 | 18.7 | 8.9 |
| 0.20 | 9.46 | 30.1 | 7.89 | 6.58 | 10.7 | 11.6 | 9.85 | 6.67 | 2.98 |
| 0.25 | 6.04 | 12.3 | 2.57 | 2.19 | 3.88 | 4.29 | 4.45 | 2.78 | 1.03 |
| 0.30 | 5.25 | 6.47 | 1.22 | 1.11 | 1.58 | 1.72 | 2.08 | 1.19 | 0.426 |
| 0.35 | 5.03 | 3.65 | 0.822 | 0.786 | 0.849 | 0.887 | 1.06 | 0.583 | 0.246 |
| 0.40 | 4.92 | 2.18 | 0.68 | 0.652 | 0.6 | 0.611 | 0.659 | 0.369 | 0.192 |
| 0.45 | 4.84 | 1.46 | 0.632 | 0.581 | 0.52 | 0.533 | 0.527 | 0.31 | 0.174 |
| 0.50 | 4.82 | 1.17 | 0.631 | 0.556 | 0.499 | 0.529 | 0.52 | 0.317 | 0.169 |
| 0.55 | 4.84 | 1.13 | 0.685 | 0.58 | 0.522 | 0.578 | 0.584 | 0.362 | 0.174 |
| 0.60 | 4.92 | 1.28 | 0.797 | 0.65 | 0.594 | 0.682 | 0.708 | 0.45 | 0.192 |
| 0.65 | 5.03 | 1.59 | 0.98 | 0.784 | 0.709 | 0.849 | 0.896 | 0.613 | 0.246 |
| 0.70 | 5.25 | 2.04 | 1.34 | 1.11 | 0.961 | 1.13 | 1.18 | 1.01 | 0.426 |
| 0.75 | 6.05 | 2.65 | 2.46 | 2.19 | 1.73 | 1.87 | 1.84 | 2.25 | 1.03 |
| 0.80 | 9.46 | 3.38 | 7.17 | 6.58 | 4.98 | 5 | 4.61 | 6.66 | 2.98 |
| 0.85 | 23.8 | 4.52 | 27.3 | 24.4 | 19.5 | 20.2 | 18.7 | 19.3 | 8.9 |

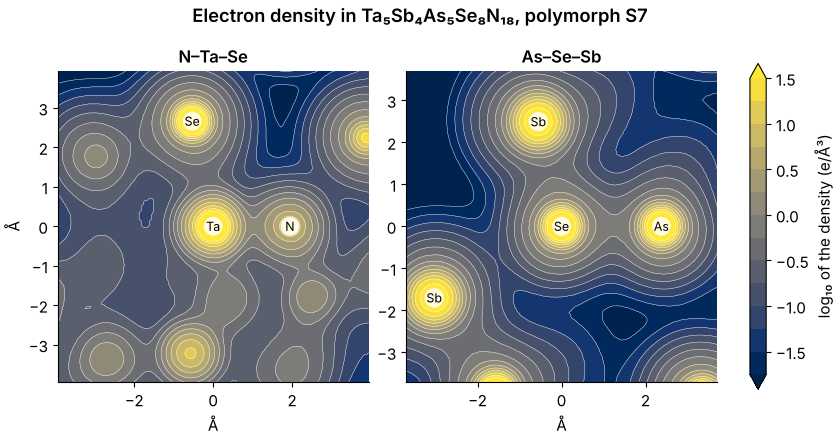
The density of all electrons in planes through N–Ta–Se and As–Se–Sb, with contours a quarter of a decade apart. Atoms within 0.35 Å of a plane are labelled.

The electron localisation function, ELF, is near 1 where electrons pair, 0.5 in a uniform gas, and near 0 between closed shells. It was found from the smooth valence orbitals on a grid of 24×70×140 points, so it is only qualitative near a nucleus, and means nothing inside the cores. These are its values along the same lines.

| Share | N–N | Ta–N | As–Se | As–As | Sb–As | Sb–Se | Ta–Se | Ta–Sb | Ta–Ta |
| --- | --- | --- | --- | --- | --- | --- | --- | --- | --- |
| 0.25 | 0.51 | 0.84 | 0.54 | 0.62 | 0.21 | 0.17 | 0.81 | 0.73 | 0.41 |
| 0.30 | 0.66 | 0.80 | 0.63 | 0.71 | 0.37 | 0.31 | 0.65 | 0.47 | 0.17 |
| 0.35 | 0.77 | 0.70 | 0.67 | 0.74 | 0.45 | 0.39 | 0.42 | 0.24 | 0.15 |
| 0.40 | 0.83 | 0.53 | 0.68 | 0.75 | 0.49 | 0.42 | 0.32 | 0.20 | 0.23 |
| 0.45 | 0.86 | 0.39 | 0.70 | 0.76 | 0.60 | 0.51 | 0.42 | 0.32 | 0.34 |
| 0.50 | 0.87 | 0.38 | 0.74 | 0.77 | 0.71 | 0.66 | 0.64 | 0.53 | 0.38 |
| 0.55 | 0.86 | 0.52 | 0.79 | 0.76 | 0.75 | 0.76 | 0.81 | 0.64 | 0.34 |
| 0.60 | 0.83 | 0.70 | 0.81 | 0.74 | 0.75 | 0.81 | 0.88 | 0.61 | 0.23 |
| 0.65 | 0.76 | 0.81 | 0.81 | 0.74 | 0.74 | 0.82 | 0.90 | 0.55 | 0.15 |
| 0.70 | 0.65 | 0.84 | 0.79 | 0.70 | 0.72 | 0.81 | 0.89 | 0.50 | 0.17 |
| 0.75 | 0.50 | 0.80 | 0.73 | 0.61 | 0.64 | 0.77 | 0.86 | 0.36 | 0.42 |

| Pair | Mean ELF where the density is least |
| --- | --- |
| N–N | 0.87 |
| Ta–N | 0.39 |
| As–Se | 0.72 |
| As–As | 0.77 |
| Sb–As | 0.73 |
| Sb–Se | 0.54 |
| Ta–Se | 0.44 |
| Ta–Sb | 0.33 |
| Ta–Ta | 0.38 |

Its maxima above 0.6 that lie over 0.45 Å from every nucleus mark bonding pairs, lone pairs, or the closed outer shell of an anion or a cation. One this close to a heavy atom can lie inside its core. In a void with almost no density the function is unreliable. Those over 0.5 Å beyond the nearest atom's covalent radius aren't listed. This is the highest beside each site.

| Nearest site | ELF | Fractional position | Distance (Å) | Next nearest | Its distance (Å) |
| --- | --- | --- | --- | --- | --- |
| N16 | 0.97 | 0.792 0.400 0.486 | 0.70 | N3 | 1.80 |
| N5 | 0.97 | 0.958 0.271 0.657 | 0.65 | N15 | 1.75 |
| N13 | 0.97 | 0.458 0.786 0.571 | 0.74 | N12 | 1.84 |
| N1 | 0.97 | 0.958 0.029 0.621 | 0.64 | N6 | 1.74 |
| N8 | 0.97 | 0.250 0.129 0.507 | 0.75 | N10 | 1.84 |
| N10 | 0.97 | 0.542 0.257 0.579 | 0.75 | N8 | 1.85 |
| N2 | 0.97 | 0.750 0.686 0.364 | 0.70 | N17 | 1.80 |
| N3 | 0.97 | 0.000 0.557 0.543 | 0.71 | N16 | 1.81 |
| N17 | 0.97 | 0.417 0.714 0.464 | 0.71 | N2 | 1.80 |
| N11 | 0.97 | 0.833 0.914 0.536 | 0.77 | N14 | 1.86 |
| N12 | 0.97 | 0.292 0.614 0.643 | 0.73 | N13 | 1.82 |
| N14 | 0.97 | 0.042 0.986 0.429 | 0.71 | N11 | 1.80 |
| N6 | 0.97 | 0.208 0.943 0.721 | 0.74 | N1 | 1.83 |
| N15 | 0.96 | 0.875 0.486 0.671 | 0.75 | N5 | 1.85 |
| Se6 | 0.94 | 0.958 0.257 0.036 | 0.88 | Sb4 | 3.04 |
| Se4 | 0.94 | 0.583 0.929 0.343 | 0.86 | N2 | 2.74 |
| Se2 | 0.94 | 0.000 0.229 0.779 | 0.84 | N5 | 2.73 |
| Se7 | 0.94 | 0.167 0.771 0.286 | 0.86 | N2 | 2.90 |
| Se8 | 0.93 | 0.500 0.786 0.879 | 0.85 | As3 | 2.74 |
| Se1 | 0.93 | 0.292 0.457 0.393 | 0.83 | N16 | 2.84 |
| Se5 | 0.93 | 0.708 0.771 0.079 | 0.84 | As1 | 3.19 |
| Se3 | 0.93 | 0.333 0.500 0.050 | 0.84 | As4 | 2.91 |
| As4 | 0.91 | 0.417 0.357 0.943 | 1.30 | As2 | 3.14 |
| Sb3 | 0.89 | 0.750 0.743 0.721 | 1.58 | N12 | 2.90 |
| As3 | 0.89 | 0.750 0.643 0.000 | 1.20 | Se8 | 2.90 |
| As5 | 0.89 | 0.417 0.400 0.779 | 1.27 | Se2 | 2.83 |
| As2 | 0.88 | 0.500 0.186 0.971 | 1.27 | Se6 | 2.98 |
| As1 | 0.88 | 0.167 0.829 0.979 | 1.26 | Se8 | 3.01 |
| N18 | 0.87 | 0.500 0.157 0.171 | 0.69 | Ta4 | 1.59 |
| Sb1 | 0.87 | 0.625 0.971 0.786 | 1.50 | N6 | 2.68 |
| Ta3 | 0.87 | 0.833 0.429 0.243 | 0.47 | N4 | 1.82 |
| Sb2 | 0.87 | 0.500 0.157 0.414 | 1.45 | N8 | 2.54 |
| N4 | 0.87 | 0.875 0.329 0.229 | 0.66 | Ta3 | 1.43 |
| Ta4 | 0.86 | 0.417 0.286 0.186 | 0.51 | N4 | 1.85 |
| N7 | 0.86 | 0.583 0.614 0.221 | 0.66 | Ta2 | 1.47 |
| Ta2 | 0.86 | 0.375 0.614 0.171 | 0.51 | N7 | 1.82 |
| N9 | 0.86 | 0.375 0.400 0.200 | 0.62 | Ta4 | 1.49 |
| Ta5 | 0.86 | 0.042 0.143 0.236 | 0.45 | N4 | 1.75 |
| Ta1 | 0.85 | 0.458 0.943 0.193 | 0.47 | N18 | 2.06 |
| Sb4 | 0.67 | 0.417 0.986 0.121 | 1.36 | Ta1 | 1.79 |

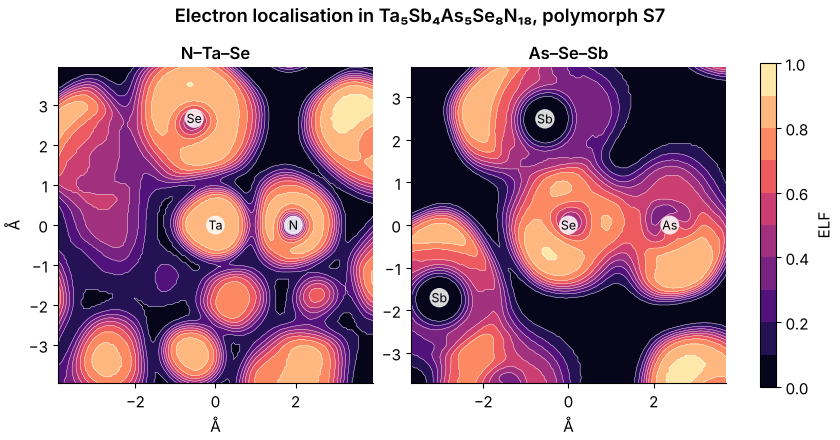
The electron localisation function of the valence electrons in planes through N–Ta–Se and As–Se–Sb. Atoms within 0.35 Å of a plane are labelled, and values inside their cores mean nothing. Any specks or ragged edges where the density is low are numerical noise.

VASP averages an electron's electrostatic energy in the smooth density over a small sphere round each nucleus. Between atoms of one element, a lower energy tends to bind the core electrons more tightly. It isn't a core level, which also feels exchange and correlation, and the true shape of the atom's own shells inside its sphere. So calculated core levels can split by more or less. These are VASP's values in eV, with the atoms in order of atomic number.

```
 average (electrostatic) potential at core
       1-126.8026       2-126.2744       3-126.4918       4-123.9685       5-126.5732
       6-126.8222       7-123.5858       8-126.4527       9-123.7353      10-126.4485
      11-126.2962      12-126.5681      13-126.5483      14-126.3106      15-126.5794
      16-126.5016      17-126.2487      18-124.0241      19 -39.3662      20 -39.1719
      21 -39.4042      22 -39.1702      23 -39.0019      24 -59.6048      25 -60.1547
      26 -59.3196      27 -59.8620      28 -59.3720      29 -59.9027      30 -59.4999
      31 -60.2092      32 -90.2837      33 -89.4896      34 -89.9235      35 -90.1266
      36 -98.2589      37 -98.8330      38 -98.8216      39 -99.0160      40 -98.7031
```

| Site | Energy at the core (eV) | Below the element's mean (eV) | Madelung potential of the Bader charges (V) | Of the nominal charges (V) |
| --- | --- | --- | --- | --- |
| Ta1 | -98.259 | -0.47 | -7.95 | +81.86 |
| Ta2 | -98.833 | +0.11 | -18.64 | +48.42 |
| Ta3 | -98.822 | +0.10 | -19.82 | -29.97 |
| Ta4 | -99.016 | +0.29 | -19.67 | +89.51 |
| Ta5 | -98.703 | -0.02 | -11.17 | +22.88 |
| Sb1 | -90.284 | +0.33 | -6.00 | +86.11 |
| Sb2 | -89.490 | -0.47 | +2.97 | -103.53 |
| Sb3 | -89.924 | -0.03 | -4.54 | +27.87 |
| Sb4 | -90.127 | +0.17 | +1.09 | +192.54 |
| As1 | -39.366 | +0.14 | -0.51 | +230.49 |
| As2 | -39.172 | -0.05 | -0.33 | +221.93 |
| As3 | -39.404 | +0.18 | -4.11 | +205.58 |
| As4 | -39.170 | -0.05 | -2.62 | +201.96 |
| As5 | -39.002 | -0.22 | +0.31 | +82.04 |
| Se1 | -59.605 | -0.14 | +7.32 | -90.70 |
| Se2 | -60.155 | +0.41 | +2.35 | +109.27 |
| Se3 | -59.320 | -0.42 | +7.36 | +198.55 |
| Se4 | -59.862 | +0.12 | +9.12 | -20.20 |
| Se5 | -59.372 | -0.37 | +9.76 | +195.57 |
| Se6 | -59.903 | +0.16 | +6.57 | +228.48 |
| Se7 | -59.500 | -0.24 | +8.98 | +44.17 |
| Se8 | -60.209 | +0.47 | +2.81 | +202.85 |
| N1 | -126.803 | +0.90 | -1.07 | -197.62 |
| N2 | -126.274 | +0.37 | -2.51 | -192.37 |
| N3 | -126.492 | +0.59 | -2.22 | -276.58 |
| N4 | -123.969 | -1.93 | +25.38 | +141.78 |
| N5 | -126.573 | +0.67 | -2.48 | -176.59 |
| N6 | -126.822 | +0.92 | +0.29 | -129.37 |
| N7 | -123.586 | -2.32 | +20.95 | +85.08 |
| N8 | -126.453 | +0.55 | -1.44 | -262.65 |
| N9 | -123.735 | -2.17 | +24.12 | +108.96 |
| N10 | -126.448 | +0.55 | -1.48 | -265.64 |
| N11 | -126.296 | +0.39 | -1.60 | -268.07 |
| N12 | -126.568 | +0.67 | -0.12 | -212.31 |
| N13 | -126.548 | +0.65 | -1.74 | -247.15 |
| N14 | -126.311 | +0.41 | -1.18 | -236.25 |
| N15 | -126.579 | +0.68 | -1.81 | -157.79 |
| N16 | -126.502 | +0.60 | – | -266.11 |
| N17 | -126.249 | +0.35 | -3.08 | -240.97 |
| N18 | -124.024 | -1.88 | +24.51 | +170.00 |

The Madelung potentials are Ewald sums over point charges at the other nuclei. A higher one binds electrons more tightly, but it leaves out the atom's own charge and the shapes of its neighbours, so it need not follow small shifts. Their energy, E = ½ Σ qV, is -4.50 eV per atom with the Bader charges and 161.54 with the nominal ones.

## Optical properties of Ta5Sb4As5Se8N18 in polymorph S7

It is one ordered structure, in space group P1.

#### Set-up

The cell has 40 atoms, and these vectors in Å, which fix the axes x, y and z and all fractional coordinates: a₁ = (3.5642, 0.0003, -0.0010); a₂ = (1.7705, 11.4449, -0.0007); a₃ = (0.5825, 1.7660, 21.9688). The ground state is that of r²SCAN+rVV10 in VASP, at 600 eV on a 9×3×2 mesh, with 338 valence electrons.

```
       N       E                     dE             d eps       ncg     rms          rms(c)
DAV:   1    -0.716548838460E+03   -0.71655E+03   -0.14805E+01 20544   0.209E+01    0.725E+01
DAV:   2    -0.715690086267E+03    0.85875E+00   -0.34502E+00 21456   0.139E+01    0.526E+01
DAV:   3    -0.717762615496E+03   -0.20725E+01   -0.56447E+00 21440   0.170E+01    0.129E+01
DAV:   4    -0.715355234091E+03    0.24074E+01   -0.37610E+00 21288   0.998E+00    0.134E+00
DAV:   5    -0.715484804153E+03   -0.12957E+00   -0.80467E-01 22200   0.367E+00    0.274E+00
DAV:   6    -0.715496068506E+03   -0.11264E-01   -0.17683E-01 22272   0.157E+00    0.190E+00
DAV:   7    -0.715498041565E+03   -0.19731E-02   -0.27675E-02 21840   0.764E-01    0.756E-01
DAV:   8    -0.715495681668E+03    0.23599E-02   -0.19639E-02 21408   0.754E-01    0.750E-01
DAV:   9    -0.715495432655E+03    0.24901E-03   -0.10351E-02 20888   0.430E-01    0.142E-01
DAV:  10    -0.715495171660E+03    0.26099E-03   -0.22802E-03 19824   0.216E-01    0.695E-02
DAV:  11    -0.715495241149E+03   -0.69488E-04   -0.96057E-04 18840   0.120E-01    0.479E-02
DAV:  12    -0.715495271845E+03   -0.30696E-04   -0.27512E-04 16016   0.723E-02    0.224E-02
DAV:  13    -0.715495277298E+03   -0.54534E-05   -0.93509E-05 12088   0.564E-02
   1 F= -.71549528E+03 E0= -.71548776E+03  d E =-.150380E-01
```

Its density was then held while many empty bands were found on other meshes. ε₂ is the sum of the squared dipoles of all the vertical transitions at each energy, broadened by Gaussians of 0.2 eV, and ε₁ follows from it by the Kramers–Kronig relation. This treats electrons and holes as independent, so it has no excitons, no local fields and no transitions that need a phonon. These are the optical run's main settings.

```
ENCUT = 600
NBANDS = 422
ISMEAR = 0
SIGMA = 0.2
METAGGA = R2SCAN
LUSE_VDW = True
BPARAM = 11.95
CPARAM = 0.0093
ICHARG = 11
LOPTICS = True
OMEGAMAX = 120
NEDOS = 12001
CSHIFT = 0.01
```

#### Convergence

Bands cross the Fermi level, so there is no gap, and the free electrons screen light with a plasma energy ωp, which their velocities at the Fermi level set. The run has no spin. Magnetic order or a larger cell, which it doesn't allow, could open a gap. A run is complete up to its top band's lowest level, measured from the Fermi level, and VASP rounds the number of bands up to suit its processors.

On the 6×2×2 mesh VASP gives this tensor of ωp², in eV²:

```
 plasma frequency squared (from intraband transitions)
       8.792       0.105      -0.002
       0.105       0.023      -0.000
      -0.002      -0.000       0.000
```

On the 7×2×2 mesh VASP gives this tensor of ωp², in eV²:

```
 plasma frequency squared (from intraband transitions)
       3.402      -0.051      -0.001
      -0.051       0.064       0.000
      -0.001       0.000       0.000
```

On the 7×3×2 mesh VASP gives this tensor of ωp², in eV²:

```
 plasma frequency squared (from intraband transitions)
       3.410      -0.016      -0.001
      -0.016       0.078       0.000
      -0.001       0.000       0.000
```

| Mesh | Distinct points | Bands | Complete to (eV) | ωp² along x (eV²) | Along y | Along z |
| --- | --- | --- | --- | --- | --- | --- |
| 6×2×2 | 16 | 432 | 22.46 | 8.79 | 0.02 | 0.00 |
| 7×2×2 | 16 | 432 | 22.5 | 3.40 | 0.06 | 0.00 |
| 7×3×2 | 22 | 432 | 22.52 | 3.41 | 0.08 | 0.00 |

A metal's sums are rough, so the meshes are averaged. The free electrons add −ωp² / (ω (ω + iγ)) to the tensor, with an assumed damping γ of 0.1 eV. VASP's mean ωp² is 1.752 eV², whose root is 1.32 eV.

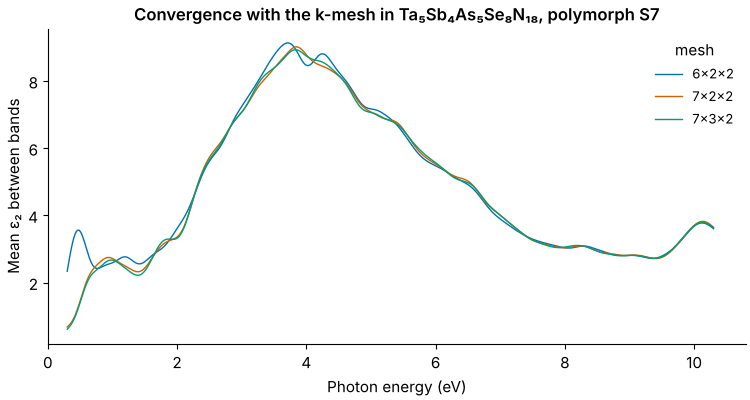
The mean ε₂ of transitions between bands on each k-mesh, as calculated, with no shift and no further smoothing.

#### The spectrum

 These are rows of VASP's imaginary part, every 0.1 eV and then every 0.5, on the 7×3×2 mesh, which has only the transitions between bands.

```
  frequency dependent IMAGINARY DIELECTRIC FUNCTION (independent particle, no local field effects) density-density
     E(ev)      X         Y         Z
    0.100000    0.401376    0.218202    0.104378
    0.200000    0.825688    0.362119    0.134571
    0.300000    1.262786    0.414097    0.145801
    0.400000    1.951850    0.472536    0.234541
    0.500000    3.146323    0.653032    0.420699
    0.600000    4.349670    0.920041    0.630607
    0.700000    4.901149    1.152941    0.791585
    0.800000    5.073700    1.335221    0.932960
    0.900000    5.215710    1.510212    1.107486
    1.000000    5.058139    1.657897    1.280741
    1.100000    4.584513    1.722613    1.408730
    1.200000    4.088927    1.704813    1.483889
    1.300000    3.616479    1.733694    1.491842
    1.400000    3.152211    2.003586    1.484833
    1.500000    2.859693    2.586940    1.577921
    1.600000    2.885186    3.313484    1.797216
    1.700000    3.193638    3.852524    2.051903
    1.800000    3.524181    3.997209    2.252267
    1.900000    3.565582    3.909802    2.393407
    2.000000    3.398459    4.024562    2.532126
    2.100000    3.415919    4.656971    2.717611
    2.200000    3.810465    5.699018    2.963898
    2.300000    4.467585    6.633880    3.283802
    2.400000    5.201449    7.023967    3.688835
    2.500000    5.833376    7.028988    4.093409
    2.600000    6.215988    7.135764    4.377471
    2.700000    6.439859    7.543716    4.619868
    2.800000    6.654633    8.053756    4.949575
    2.900000    6.785265    8.412743    5.321668
    3.000000    6.848221    8.611364    5.732541
    3.100000    7.121756    8.753968    6.207663
    3.200000    7.730703    8.849085    6.607820
    3.300000    8.464584    8.834945    6.833420
    3.400000    9.075032    8.705899    6.948120
    3.500000    9.625670    8.559038    6.974195
    3.600000   10.379049    8.457616    6.849864
    3.700000   11.208391    8.426249    6.686668
    3.800000   11.544635    8.532440    6.682784
    3.900000   11.124886    8.754805    6.783167
    4.000000   10.516189    8.889711    6.820617
    4.100000   10.418892    8.711046    6.799479
    4.200000   10.635213    8.282540    6.870205
    4.300000   10.402629    7.950051    7.167727
    4.400000    9.524117    7.892693    7.634969
    4.500000    8.547305    7.976328    7.976331
    4.600000    7.860285    8.037849    7.927757
    4.700000    7.326501    8.003252    7.561000
    4.800000    6.837779    7.907561    7.179882
    4.900000    6.500954    7.875293    6.988987
    5.000000    6.322566    7.918245    6.943663
    5.100000    6.190969    7.931369    6.863703
    5.200000    6.061833    7.909606    6.705566
    5.300000    5.918323    7.926892    6.591526
    5.400000    5.685436    7.926921    6.543374
    5.500000    5.344080    7.798042    6.459848
    5.600000    5.005199    7.569112    6.298617
    5.700000    4.766485    7.325266    6.095870
    5.800000    4.619636    7.093366    5.894421
    5.900000    4.530140    6.884119    5.709398
    6.000000    4.472440    6.682075    5.546777
    6.100000    4.379045    6.432090    5.430433
    6.200000    4.206864    6.136955    5.383262
    6.300000    4.026683    5.886846    5.402007
    6.400000    3.912369    5.737314    5.446878
    6.500000    3.841285    5.623025    5.451562
    6.600000    3.760414    5.403698    5.346391
    6.700000    3.692525    5.002983    5.115970
    6.800000    3.718225    4.520877    4.830880
    6.900000    3.822464    4.110419    4.563826
    7.000000    3.882071    3.789206    4.345135
    7.100000    3.825598    3.514960    4.186767
    7.200000    3.686382    3.304963    4.056347
    7.300000    3.516635    3.172668    3.899453
    7.400000    3.326526    3.091290    3.730386
    7.500000    3.127355    3.047918    3.618363
    7.600000    2.959534    3.038814    3.551996
    7.700000    2.854303    3.048682    3.447689
    7.800000    2.815574    3.073330    3.297453
    7.900000    2.817250    3.132318    3.165870
    8.000000    2.814790    3.245632    3.102869
    8.100000    2.780486    3.373174    3.110473
    8.200000    2.723182    3.436241    3.151706
    8.300000    2.661847    3.411694    3.168656
    8.400000    2.597919    3.334960    3.111574
    8.500000    2.542986    3.240875    3.012369
    8.600000    2.519529    3.136814    2.963855
    8.700000    2.502762    3.028511    2.988809
    8.800000    2.476365    2.936296    3.026257
    8.900000    2.504401    2.860786    3.037101
    9.000000    2.614663    2.773796    3.034161
    9.100000    2.719395    2.660088    3.039386
    9.200000    2.729994    2.545087    3.057642
    9.300000    2.660193    2.473986    3.079300
    9.400000    2.589755    2.471764    3.108641
    9.500000    2.588065    2.540577    3.172257
    9.600000    2.662443    2.691243    3.292966
    9.700000    2.756440    2.937844    3.487404
    9.800000    2.822308    3.249601    3.762300
    9.900000    2.862659    3.542165    4.094521
   10.000000    2.893300    3.733879    4.426668
   10.100000    2.900303    3.785875    4.664285
   10.200000    2.848505    3.708334    4.721896
   10.300000    2.734070    3.553487    4.596989
   10.500000    2.468041    3.145741    4.007320
   11.000000    1.918993    1.786146    2.389008
   11.500000    1.549843    1.308350    1.761921
   12.000000    1.811336    1.466844    1.744674
   12.500000    2.098072    1.757327    1.762586
   13.000000    1.487756    1.388297    1.305381
   13.500000    1.071288    0.890989    1.025645
   14.000000    0.964512    0.816906    0.878024
   14.500000    0.906408    0.732212    0.806489
   15.000000    0.836289    0.649519    0.734086
   15.500000    0.761320    0.612653    0.672322
   16.000000    0.682175    0.595778    0.612477
   16.500000    0.653542    0.582689    0.573618
   17.000000    0.626396    0.567183    0.531998
   17.500000    0.611708    0.551760    0.480957
   18.000000    0.601408    0.532673    0.464001
   18.500000    0.525812    0.493919    0.460620
   19.000000    0.466303    0.427498    0.425507
   19.500000    0.430886    0.411671    0.404298
   20.000000    0.409263    0.388555    0.398462
   20.500000    0.379682    0.372962    0.384111
   21.000000    0.367320    0.360701    0.366138
   21.500000    0.348387    0.338051    0.345121
   22.000000    0.331787    0.333394    0.319132
```

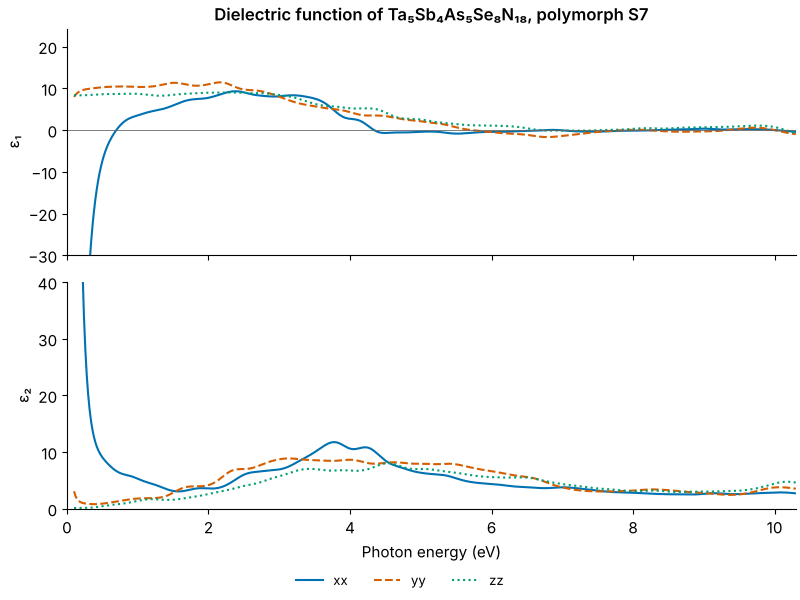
The real (top) and imaginary (bottom) diagonal parts of the dielectric tensor from independent transitions in r²SCAN+rVV10, with the free electrons' term. It is drawn from 0.1 eV, with the scales cut.

The table gives the tensor that results, in the axes above, each value as a mean over 0.02 eV. The complex index is n + ik = √ε, the absorption coefficient is α = 4πk/λ, and the reflectance face on is |(√ε − 1)/(√ε + 1)|². In the table n, k and α are those of the mean of the tensor's diagonal, and R is the mean over its three principal polarisations.

| Energy (eV) | ε₁ xx | ε₁ yy | ε₁ zz | ε₂ xx | ε₂ yy | ε₂ zz | n | k | α (1/µm) | R (%) |
| --- | --- | --- | --- | --- | --- | --- | --- | --- | --- | --- |
| 0.2 | -89.57 | 9.43 | 8.31 | 53.54 | 1.12 | 0.15 | 1.757 | 5.199 | 10.54 | 46.6 |
| 0.3 | -37.61 | 9.85 | 8.38 | 20.12 | 0.85 | 0.17 | 1.245 | 2.830 | 8.60 | 45.6 |
| 0.4 | -16.82 | 10.07 | 8.50 | 11.79 | 0.81 | 0.26 | 1.567 | 1.368 | 5.55 | 42.9 |
| 0.5 | -7.43 | 10.24 | 8.59 | 9.09 | 0.89 | 0.45 | 2.116 | 0.821 | 4.16 | 38.1 |
| 0.6 | -2.76 | 10.36 | 8.60 | 7.66 | 1.07 | 0.63 | 2.412 | 0.647 | 3.93 | 33.1 |
| 0.7 | 0.05 | 10.42 | 8.61 | 6.63 | 1.27 | 0.78 | 2.583 | 0.560 | 3.97 | 29.2 |
| 0.8 | 1.90 | 10.43 | 8.65 | 6.08 | 1.48 | 0.92 | 2.696 | 0.525 | 4.25 | 27.1 |
| 0.9 | 2.93 | 10.39 | 8.70 | 5.76 | 1.68 | 1.13 | 2.758 | 0.518 | 4.73 | 26.4 |
| 1.0 | 3.51 | 10.32 | 8.67 | 5.30 | 1.80 | 1.39 | 2.785 | 0.508 | 5.15 | 25.8 |
| 1.1 | 4.05 | 10.32 | 8.52 | 4.80 | 1.85 | 1.61 | 2.806 | 0.491 | 5.47 | 25.2 |
| 1.2 | 4.49 | 10.42 | 8.33 | 4.41 | 1.87 | 1.70 | 2.823 | 0.471 | 5.73 | 24.9 |
| 1.3 | 4.82 | 10.69 | 8.21 | 3.98 | 1.94 | 1.64 | 2.847 | 0.443 | 5.83 | 24.6 |
| 1.4 | 5.27 | 11.06 | 8.27 | 3.49 | 2.24 | 1.55 | 2.894 | 0.419 | 5.95 | 24.7 |
| 1.5 | 5.89 | 11.30 | 8.44 | 3.14 | 2.83 | 1.58 | 2.954 | 0.426 | 6.47 | 25.2 |
| 1.6 | 6.57 | 11.19 | 8.60 | 3.06 | 3.48 | 1.73 | 3.000 | 0.459 | 7.45 | 25.8 |
| 1.7 | 7.11 | 10.86 | 8.71 | 3.25 | 3.86 | 1.92 | 3.023 | 0.498 | 8.58 | 26.3 |
| 1.8 | 7.38 | 10.63 | 8.79 | 3.52 | 3.95 | 2.11 | 3.035 | 0.526 | 9.60 | 26.6 |
| 1.9 | 7.50 | 10.68 | 8.88 | 3.63 | 3.98 | 2.33 | 3.052 | 0.543 | 10.45 | 26.9 |
| 2.0 | 7.72 | 10.97 | 8.95 | 3.58 | 4.17 | 2.60 | 3.086 | 0.559 | 11.33 | 27.3 |
| 2.1 | 8.18 | 11.32 | 8.96 | 3.60 | 4.72 | 2.87 | 3.137 | 0.595 | 12.66 | 28.0 |
| 2.2 | 8.73 | 11.39 | 8.97 | 3.90 | 5.65 | 3.12 | 3.183 | 0.663 | 14.79 | 28.9 |
| 2.3 | 9.16 | 10.90 | 8.99 | 4.50 | 6.54 | 3.39 | 3.201 | 0.751 | 17.51 | 29.6 |
| 2.4 | 9.28 | 10.17 | 8.98 | 5.29 | 6.95 | 3.70 | 3.189 | 0.833 | 20.26 | 30.0 |
| 2.5 | 9.02 | 9.71 | 8.90 | 6.00 | 7.00 | 4.02 | 3.165 | 0.897 | 22.72 | 30.3 |
| 2.6 | 8.60 | 9.55 | 8.82 | 6.39 | 7.14 | 4.26 | 3.143 | 0.943 | 24.86 | 30.4 |
| 2.7 | 8.31 | 9.42 | 8.83 | 6.55 | 7.53 | 4.54 | 3.135 | 0.990 | 27.08 | 30.7 |
| 2.8 | 8.14 | 9.09 | 8.79 | 6.69 | 8.02 | 4.96 | 3.126 | 1.049 | 29.76 | 31.0 |
| 2.9 | 8.03 | 8.58 | 8.61 | 6.81 | 8.44 | 5.38 | 3.104 | 1.108 | 32.56 | 31.3 |
| 3.0 | 8.07 | 7.99 | 8.40 | 6.94 | 8.72 | 5.73 | 3.081 | 1.157 | 35.19 | 31.6 |
| 3.1 | 8.25 | 7.36 | 8.18 | 7.27 | 8.87 | 6.12 | 3.065 | 1.210 | 38.03 | 31.9 |
| 3.2 | 8.33 | 6.78 | 7.83 | 7.85 | 8.84 | 6.54 | 3.044 | 1.273 | 41.27 | 32.3 |
| 3.3 | 8.20 | 6.32 | 7.34 | 8.54 | 8.73 | 6.87 | 3.012 | 1.336 | 44.68 | 32.7 |
| 3.4 | 7.93 | 5.98 | 6.79 | 9.23 | 8.62 | 7.03 | 2.973 | 1.394 | 48.05 | 32.9 |
| 3.5 | 7.54 | 5.68 | 6.28 | 9.98 | 8.56 | 7.00 | 2.933 | 1.451 | 51.48 | 33.1 |
| 3.6 | 6.88 | 5.39 | 5.92 | 10.82 | 8.51 | 6.84 | 2.889 | 1.510 | 55.11 | 33.4 |
| 3.7 | 5.78 | 5.15 | 5.75 | 11.55 | 8.46 | 6.72 | 2.834 | 1.572 | 58.95 | 33.7 |
| 3.8 | 4.35 | 4.95 | 5.62 | 11.73 | 8.46 | 6.76 | 2.761 | 1.627 | 62.67 | 34.0 |
| 3.9 | 3.16 | 4.70 | 5.39 | 11.22 | 8.57 | 6.80 | 2.676 | 1.656 | 65.47 | 34.1 |
| 4.0 | 2.69 | 4.28 | 5.19 | 10.61 | 8.64 | 6.74 | 2.610 | 1.660 | 67.31 | 34.0 |
| 4.1 | 2.45 | 3.80 | 5.15 | 10.59 | 8.51 | 6.69 | 2.569 | 1.673 | 69.52 | 34.0 |
| 4.2 | 1.67 | 3.51 | 5.19 | 10.84 | 8.20 | 6.82 | 2.525 | 1.707 | 72.65 | 34.4 |
| 4.3 | 0.43 | 3.47 | 5.16 | 10.54 | 7.97 | 7.17 | 2.460 | 1.740 | 75.83 | 35.0 |
| 4.4 | -0.48 | 3.47 | 4.87 | 9.55 | 7.97 | 7.65 | 2.389 | 1.757 | 78.34 | 35.4 |
| 4.5 | -0.71 | 3.33 | 4.21 | 8.49 | 8.09 | 8.01 | 2.322 | 1.765 | 80.49 | 35.5 |
| 4.6 | -0.62 | 3.06 | 3.43 | 7.80 | 8.19 | 7.95 | 2.255 | 1.770 | 82.50 | 35.3 |
| 4.7 | -0.58 | 2.71 | 2.89 | 7.36 | 8.16 | 7.56 | 2.186 | 1.761 | 83.87 | 34.9 |
| 4.8 | -0.57 | 2.45 | 2.71 | 6.96 | 8.04 | 7.17 | 2.130 | 1.735 | 84.38 | 34.3 |
| 4.9 | -0.50 | 2.29 | 2.66 | 6.60 | 7.95 | 7.01 | 2.100 | 1.711 | 84.98 | 33.8 |
| 5.0 | -0.42 | 2.10 | 2.53 | 6.35 | 7.95 | 7.01 | 2.079 | 1.708 | 86.58 | 33.7 |
| 5.1 | -0.37 | 1.86 | 2.24 | 6.19 | 7.91 | 6.99 | 2.048 | 1.717 | 88.75 | 33.7 |
| 5.2 | -0.39 | 1.66 | 1.95 | 6.09 | 7.87 | 6.84 | 2.011 | 1.724 | 90.85 | 33.7 |
| 5.3 | -0.53 | 1.44 | 1.75 | 5.98 | 7.90 | 6.65 | 1.973 | 1.734 | 93.15 | 33.9 |
| 5.4 | -0.74 | 1.09 | 1.59 | 5.74 | 7.94 | 6.50 | 1.924 | 1.748 | 95.68 | 34.3 |
| 5.5 | -0.86 | 0.65 | 1.41 | 5.37 | 7.84 | 6.35 | 1.862 | 1.750 | 97.58 | 34.4 |
| 5.6 | -0.81 | 0.28 | 1.25 | 5.00 | 7.59 | 6.16 | 1.802 | 1.734 | 98.42 | 34.1 |
| 5.7 | -0.68 | 0.02 | 1.15 | 4.74 | 7.30 | 5.95 | 1.755 | 1.708 | 98.68 | 33.6 |
| 5.8 | -0.56 | -0.16 | 1.11 | 4.57 | 7.04 | 5.77 | 1.721 | 1.683 | 98.94 | 33.0 |
| 5.9 | -0.47 | -0.32 | 1.09 | 4.46 | 6.82 | 5.65 | 1.695 | 1.665 | 99.56 | 32.7 |
| 6.0 | -0.43 | -0.48 | 1.06 | 4.37 | 6.62 | 5.58 | 1.669 | 1.655 | 100.62 | 32.5 |
| 6.1 | -0.44 | -0.65 | 1.01 | 4.25 | 6.41 | 5.53 | 1.639 | 1.647 | 101.83 | 32.5 |
| 6.2 | -0.42 | -0.80 | 0.95 | 4.09 | 6.17 | 5.50 | 1.607 | 1.635 | 102.73 | 32.4 |
| 6.3 | -0.34 | -0.90 | 0.86 | 3.95 | 5.93 | 5.51 | 1.582 | 1.622 | 103.57 | 32.2 |
| 6.4 | -0.26 | -0.99 | 0.69 | 3.87 | 5.76 | 5.54 | 1.560 | 1.620 | 105.05 | 32.1 |
| 6.5 | -0.21 | -1.15 | 0.43 | 3.80 | 5.61 | 5.50 | 1.527 | 1.627 | 107.17 | 32.4 |
| 6.6 | -0.17 | -1.40 | 0.15 | 3.72 | 5.39 | 5.33 | 1.477 | 1.629 | 108.98 | 32.7 |
| 6.7 | -0.09 | -1.62 | -0.04 | 3.64 | 5.00 | 5.06 | 1.418 | 1.611 | 109.40 | 32.7 |
| 6.8 | 0.01 | -1.68 | -0.13 | 3.65 | 4.52 | 4.78 | 1.371 | 1.575 | 108.54 | 32.4 |
| 6.9 | 0.03 | -1.58 | -0.15 | 3.73 | 4.09 | 4.55 | 1.341 | 1.538 | 107.58 | 32.0 |
| 7.0 | -0.07 | -1.42 | -0.15 | 3.78 | 3.77 | 4.35 | 1.315 | 1.508 | 107.01 | 31.5 |
| 7.1 | -0.21 | -1.23 | -0.13 | 3.74 | 3.51 | 4.18 | 1.289 | 1.478 | 106.38 | 31.0 |
| 7.2 | -0.31 | -1.03 | -0.13 | 3.62 | 3.31 | 4.05 | 1.265 | 1.446 | 105.51 | 30.3 |
| 7.3 | -0.37 | -0.81 | -0.14 | 3.48 | 3.17 | 3.89 | 1.245 | 1.411 | 104.42 | 29.5 |
| 7.4 | -0.39 | -0.62 | -0.11 | 3.33 | 3.09 | 3.72 | 1.230 | 1.374 | 103.02 | 28.5 |
| 7.5 | -0.38 | -0.44 | -0.04 | 3.19 | 3.05 | 3.58 | 1.224 | 1.336 | 101.59 | 27.4 |
| 7.6 | -0.34 | -0.29 | 0.01 | 3.05 | 3.05 | 3.50 | 1.225 | 1.306 | 100.58 | 26.5 |
| 7.7 | -0.27 | -0.17 | 0.03 | 2.95 | 3.07 | 3.40 | 1.226 | 1.280 | 99.91 | 25.7 |
| 7.8 | -0.20 | -0.08 | 0.07 | 2.89 | 3.10 | 3.28 | 1.229 | 1.257 | 99.35 | 25.0 |
| 7.9 | -0.16 | -0.01 | 0.17 | 2.86 | 3.14 | 3.16 | 1.236 | 1.235 | 98.91 | 24.3 |
| 8.0 | -0.15 | 0.05 | 0.30 | 2.82 | 3.20 | 3.10 | 1.247 | 1.219 | 98.87 | 23.8 |
| 8.1 | -0.13 | 0.06 | 0.41 | 2.75 | 3.31 | 3.11 | 1.260 | 1.214 | 99.64 | 23.6 |
| 8.2 | -0.09 | -0.02 | 0.45 | 2.68 | 3.39 | 3.18 | 1.265 | 1.219 | 101.32 | 23.7 |
| 8.3 | -0.04 | -0.14 | 0.40 | 2.63 | 3.41 | 3.21 | 1.256 | 1.226 | 103.17 | 23.9 |
| 8.4 | 0.01 | -0.25 | 0.35 | 2.58 | 3.36 | 3.13 | 1.238 | 1.223 | 104.12 | 23.9 |
| 8.5 | 0.07 | -0.34 | 0.38 | 2.55 | 3.28 | 3.02 | 1.223 | 1.207 | 103.98 | 23.6 |
| 8.6 | 0.12 | -0.39 | 0.48 | 2.55 | 3.17 | 2.96 | 1.217 | 1.189 | 103.62 | 23.2 |
| 8.7 | 0.15 | -0.41 | 0.56 | 2.54 | 3.04 | 2.97 | 1.215 | 1.173 | 103.44 | 22.9 |
| 8.8 | 0.20 | -0.39 | 0.60 | 2.51 | 2.93 | 3.01 | 1.217 | 1.158 | 103.25 | 22.5 |
| 8.9 | 0.29 | -0.36 | 0.62 | 2.53 | 2.85 | 3.02 | 1.223 | 1.145 | 103.31 | 22.1 |
| 9.0 | 0.33 | -0.34 | 0.65 | 2.64 | 2.77 | 3.02 | 1.231 | 1.141 | 104.06 | 22.0 |
| 9.1 | 0.27 | -0.31 | 0.70 | 2.73 | 2.66 | 3.03 | 1.232 | 1.140 | 105.13 | 22.0 |
| 9.2 | 0.16 | -0.22 | 0.74 | 2.72 | 2.55 | 3.07 | 1.227 | 1.132 | 105.58 | 21.9 |
| 9.3 | 0.12 | -0.08 | 0.76 | 2.64 | 2.47 | 3.10 | 1.228 | 1.114 | 105.00 | 21.3 |
| 9.4 | 0.16 | 0.11 | 0.81 | 2.58 | 2.45 | 3.13 | 1.245 | 1.092 | 104.08 | 20.5 |
| 9.5 | 0.22 | 0.30 | 0.88 | 2.59 | 2.53 | 3.19 | 1.279 | 1.081 | 104.13 | 19.9 |
| 9.6 | 0.24 | 0.47 | 0.97 | 2.65 | 2.70 | 3.30 | 1.322 | 1.090 | 106.05 | 19.9 |
| 9.7 | 0.21 | 0.56 | 1.05 | 2.71 | 2.96 | 3.49 | 1.363 | 1.120 | 110.11 | 20.6 |
| 9.8 | 0.16 | 0.51 | 1.06 | 2.76 | 3.29 | 3.76 | 1.396 | 1.171 | 116.30 | 21.8 |
| 9.9 | 0.10 | 0.30 | 0.97 | 2.81 | 3.58 | 4.09 | 1.411 | 1.239 | 124.30 | 23.5 |
| 10.0 | 0.00 | -0.03 | 0.71 | 2.86 | 3.76 | 4.44 | 1.400 | 1.317 | 133.45 | 25.5 |
| 10.1 | -0.14 | -0.40 | 0.27 | 2.88 | 3.79 | 4.70 | 1.360 | 1.393 | 142.58 | 27.7 |
| 10.2 | -0.31 | -0.73 | -0.27 | 2.83 | 3.70 | 4.76 | 1.295 | 1.452 | 150.15 | 29.8 |
| 10.5 | -0.53 | -1.42 | -1.50 | 2.46 | 3.15 | 3.97 | 1.059 | 1.507 | 160.42 | 34.5 |
| 11.0 | -0.62 | -1.38 | -1.57 | 1.88 | 1.78 | 2.38 | 0.757 | 1.329 | 148.12 | 37.4 |
| 11.5 | -0.16 | -0.76 | -0.97 | 1.59 | 1.31 | 1.76 | 0.723 | 1.074 | 125.17 | 30.2 |
| 12.0 | 0.16 | -0.25 | -0.58 | 1.84 | 1.45 | 1.75 | 0.858 | 0.981 | 119.28 | 22.8 |
| 12.5 | -0.36 | -0.47 | -0.81 | 2.13 | 1.76 | 1.76 | 0.841 | 1.119 | 141.77 | 27.9 |
| 13.0 | -0.83 | -0.83 | -0.80 | 1.50 | 1.38 | 1.31 | 0.633 | 1.106 | 145.78 | 35.0 |
| 13.5 | -0.53 | -0.60 | -0.68 | 1.06 | 0.89 | 1.01 | 0.527 | 0.939 | 128.49 | 34.5 |
| 14.0 | -0.30 | -0.39 | -0.42 | 0.95 | 0.82 | 0.88 | 0.542 | 0.814 | 115.49 | 28.8 |
| 14.5 | -0.21 | -0.26 | -0.33 | 0.89 | 0.73 | 0.81 | 0.541 | 0.749 | 110.00 | 26.4 |
| 15.0 | -0.12 | -0.15 | -0.21 | 0.82 | 0.65 | 0.73 | 0.542 | 0.676 | 102.81 | 23.7 |
| 15.5 | -0.05 | -0.03 | -0.14 | 0.76 | 0.62 | 0.67 | 0.554 | 0.614 | 96.46 | 20.7 |
| 16.0 | 0.01 | 0.05 | -0.05 | 0.68 | 0.60 | 0.62 | 0.565 | 0.561 | 90.90 | 18.3 |
| 16.5 | 0.09 | 0.10 | 0.02 | 0.66 | 0.57 | 0.57 | 0.581 | 0.518 | 86.67 | 16.2 |
| 17.0 | 0.13 | 0.16 | 0.06 | 0.63 | 0.57 | 0.53 | 0.594 | 0.487 | 83.88 | 14.6 |
| 17.5 | 0.15 | 0.17 | 0.14 | 0.61 | 0.55 | 0.49 | 0.602 | 0.458 | 81.31 | 13.3 |
| 18.0 | 0.17 | 0.20 | 0.19 | 0.61 | 0.53 | 0.46 | 0.614 | 0.434 | 79.25 | 12.1 |
| 18.5 | 0.15 | 0.19 | 0.23 | 0.54 | 0.49 | 0.45 | 0.601 | 0.409 | 76.69 | 11.9 |
| 19.0 | 0.19 | 0.24 | 0.25 | 0.46 | 0.43 | 0.43 | 0.603 | 0.367 | 70.63 | 10.8 |
| 19.5 | 0.25 | 0.28 | 0.30 | 0.43 | 0.41 | 0.41 | 0.624 | 0.334 | 65.92 | 9.2 |
| 20.0 | 0.28 | 0.32 | 0.33 | 0.41 | 0.39 | 0.40 | 0.638 | 0.312 | 63.33 | 8.2 |
| 20.5 | 0.32 | 0.34 | 0.35 | 0.38 | 0.38 | 0.38 | 0.650 | 0.292 | 60.75 | 7.4 |
| 21.0 | 0.34 | 0.37 | 0.37 | 0.37 | 0.36 | 0.36 | 0.658 | 0.276 | 58.78 | 6.9 |
| 21.5 | 0.37 | 0.39 | 0.39 | 0.35 | 0.34 | 0.35 | 0.669 | 0.258 | 56.28 | 6.2 |
| 22.0 | 0.38 | 0.40 | 0.40 | 0.33 | 0.33 | 0.32 | 0.675 | 0.243 | 54.24 | 5.8 |

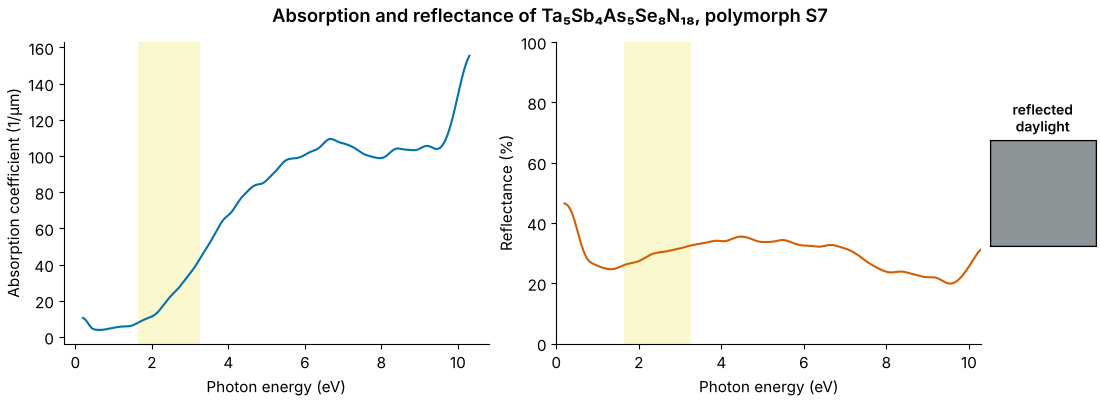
The absorption coefficient of the mean permittivity (left), and the reflectance face on as a mean over polarisations, smoothed by 0.05 eV (middle). Yellow marks the visible range. The square is the colour of reflected daylight.

Reflected daylight has the CIELAB coordinates L* 61, a* -2, b* -3, which is grey.

These are the most prominent peaks of the mean ε₂ between bands below 10 eV, after smoothing by 0.1 eV.

| Energy (eV) | ε₂ |
| --- | --- |
| 3.78 | 8.90 |

#### Energy loss and films

A fast electron loses energy in proportion to −Im(1/ε), which peaks at a plasmon, where ε₁ passes through zero. A peak at which ε₁ stays far from zero comes from transitions between bands, and the main plasmon can lie above the range shown. Local fields, which are left out, move such peaks.

A free-standing film of thickness d passes the share |(1 − r²) e^(iδ) / (1 − r² e^(2iδ))|² of the light, with r = (√ε − 1)/(√ε + 1) and δ = 2π √ε d/λ. The table gives it in %, for the mean permittivity.

| Wavelength (nm) | 5 nm | 20 nm | 50 nm |
| --- | --- | --- | --- |
| 193 | 49.7 | 10.8 | 0.5 |
| 248 | 47.6 | 11.9 | 1.0 |
| 355 | 51.5 | 16.2 | 4.5 |
| 405 | 58.5 | 20.6 | 8.9 |
| 486 | 67.8 | 27.4 | 15.2 |
| 589 | 79.4 | 39.1 | 21.9 |
| 656 | 83.3 | 45.6 | 24.4 |
| 1064 | 91.7 | 67.3 | 38.8 |
| 1550 | 94.2 | 77.1 | 51.5 |
| 2500 | 95.7 | 84.2 | 66.3 |

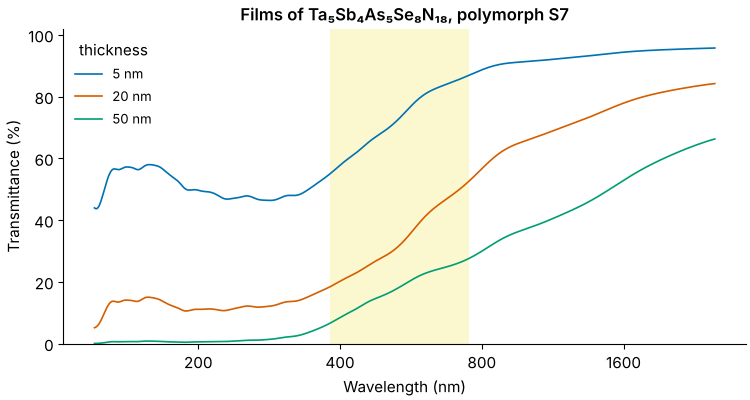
The transmittance of free-standing films of fine grains. Yellow marks the visible range.

#### Error bars

Each value was found again on each mesh alone. Its error bar is their standard deviation. The meshes are close to each other, and all have the same count along a₃, so that covers only part of the sampling's error, and not the smearing, the functional or the assumed damping.

|  | Value | 6×2×2 | 7×2×2 | 7×3×2 | ± |
| --- | --- | --- | --- | --- | --- |
| Plasma edge along x, where ε₁ first rises through zero (eV) | 0.70 | 1.01 | 0.50 | 0.50 | 0.29 |
| Plasma energy of the free electrons, as a root mean square (eV) | 1.32 | 1.71 | 1.07 | 1.08 | 0.37 |
| Greatest principal plasma energy (eV) | 2.28 | 2.97 | 1.84 | 1.85 | 0.65 |
| Reflectance at 193 nm (%) | 32.2 | 32.6 | 32.1 | 31.9 | 0.3 |
| Reflectance at 450 nm (%) | 30.9 | 30.8 | 30.9 | 30.9 | 0.1 |
| Reflectance at 589 nm (%) | 28.1 | 27.8 | 28.2 | 28.2 | 0.2 |
| Reflectance at 1550 nm (%) | 27.1 | 36.4 | 26.5 | 26.2 | 5.8 |

#### Limits

The filling is smeared by 0.2 eV, which lowers the plasma energy of a band not much wider than that. The error bars don't cover it.

Along an axis with only two k-points symmetry can cancel the velocity, so VASP's plasma energy along it is probably too low, and a value near zero isn't a result.

The plasma energy isn't converged with the k-mesh, and so neither is the infrared.

n, k, α, the loss function and the films use the plain mean of ε, which is rough wherever ε₁ has unlike signs along the axes.





Further known sources of error: the limited number of empty bands.

